# Simulated properties of Rb9Ca5Sn4H27, polymorph S52

The nominal charges in Rb9Ca5Sn4H27 are Rb +1, Ca +2, Sn +2 and H -1. A structure search gave the polymorphs and their orderings their names. “The learned potential” is the interatomic potential of that search. These logs supplement a report on the compound, whose other calculations supply the inputs that aren't derived here.

S52, an ordered state, as relaxed in r²SCAN+rVV10 with no U, in fractional coordinates:
P1; a 5.942, b 9.223, c 17.568, α 78.1, β 89.7, γ 71.6
Rb 0.400 0.307 0.525
Rb 0.236 0.621 0.041
Rb 0.918 0.224 0.075
Rb 0.505 0.038 0.183
Rb 0.742 0.603 0.181
Rb 0.736 0.598 0.867
Rb 0.990 0.114 0.829
Rb 0.069 0.991 0.533
Rb 0.743 0.635 0.612
Ca 0.632 0.928 0.407
Ca 0.950 0.176 0.298
Ca 0.345 0.365 0.293
Ca 0.200 0.760 0.334
Ca 0.750 0.531 0.412
Sn 0.412 0.277 0.940
Sn 0.615 0.932 0.989
Sn 0.364 0.444 0.729
Sn 0.138 0.769 0.740
H 0.118 0.193 0.646
H 0.103 0.296 0.927
H 0.577 0.970 0.528
H 0.408 0.899 0.062
H 0.412 0.813 0.725
H 0.549 0.001 0.776
H 0.090 0.401 0.747
H 0.378 0.284 0.043
H 0.757 0.546 0.031
H 0.336 0.102 0.329
H 0.125 0.309 0.203
H 0.452 0.885 0.919
H 0.651 0.202 0.383
H 0.210 0.117 0.666
H 0.980 0.393 0.336
H 0.636 0.305 0.213
H 0.214 0.626 0.230
H 0.872 0.357 0.525
H 0.516 0.088 0.772
H 0.409 0.507 0.376
H 0.600 0.768 0.313
H 0.269 0.515 0.624
H 0.028 0.978 0.231
H 0.458 0.734 0.450
H 0.947 0.690 0.432
H 0.985 0.956 0.383
H 0.178 0.742 0.844
Rb has 7 to 10 H at 2.75–3.46 Å (uncounted ones from 3.44); Ca has 6 or 7 H at 2.19–2.52 Å; Sn has 2 H at 1.78–1.84 Å; H–H contacts of 0.75 Å.
By those neighbours, the Rb polyhedra share corners, edges and faces with one another and form sheets; the Ca polyhedra share corners, edges and faces with one another and form sheets; no two Sn share an anion. All the bonds between cations and anions together form a three-dimensional network.

A calculation below may use another cell or other axes, or relax the structure again.

## Thermal expansion and heat capacity of polymorph S52

The phonons here are calculated in the learned interatomic potential that was used for the structure search.

A harmonic crystal doesn't expand. A real one does because its frequencies change with strain, so that straining it can lower the phonons' free energy at the cost of some elastic energy. Two routes are taken. The first expands to first order about the static structure, which gives every direction. The second finds the least of the free energy over several volumes, which also gives the bulk modulus against temperature, but it keeps the static shape of the cell at each volume. Neither includes the change of frequency that the phonons' own amplitudes bring.

### Polymorph S52

The structure (P1, 45 atoms) was taken from DFT and relaxed again in the learned potential, since phonons need a structure at rest in the forces that are used. Its volume went from 19.825 to 19.658 Å³ per atom, a change of −0.8%, and the furthest that an atom moved within the cell was 0.070 Å. The conventional cell is then a = 5.934, b = 9.210 and c = 17.479 Å, with α = 78.2°, β = 89.8° and γ = 71.5°.

The force constants come from moving each of the 45 atoms of the primitive cell by ±0.02 Å along three axes, in a supercell of 360 atoms whose shortest repeat is 21.1 Å. On a mesh of 12×8×4 wave vectors, which avoids Γ, the frequencies reach 128.53 THz and average 16.24 THz. The lowest is 0.13 THz, so none is imaginary.

The mesh's modes are spread as follows, per atom of the crystal. Each mode is divided among the elements by their shares of its kinetic energy.

| Frequency (THz) | All | H | Ca | Rb | Sn |
| --- | --- | --- | --- | --- | --- |
| 0.00 to 4.28 | 0.9949 | 0.0362 | 0.1264 | 0.5927 | 0.2396 |
| 4.28 to 8.57 | 0.3606 | 0.1389 | 0.1924 | 0.0060 | 0.0234 |
| 8.57 to 12.85 | 0.1889 | 0.1844 | 0.0034 | 0.0005 | 0.0006 |
| 12.85 to 17.14 | 0.2953 | 0.2909 | 0.0033 | 0.0003 | 0.0006 |
| 17.14 to 21.42 | 0.2422 | 0.2392 | 0.0022 | 0.0003 | 0.0006 |
| 21.42 to 25.71 | 0.3043 | 0.3013 | 0.0023 | 0.0001 | 0.0006 |
| 25.71 to 29.99 | 0.2128 | 0.2109 | 0.0019 | 0.0000 | 0.0000 |
| 29.99 to 34.28 | 0.0898 | 0.0890 | 0.0008 | 0.0000 | 0.0000 |
| 34.28 to 38.56 | 0.0667 | 0.0662 | 0.0004 | 0.0000 | 0.0000 |
| 38.56 to 42.85 | 0.0222 | 0.0221 | 0.0001 | 0.0000 | 0.0000 |
| 42.85 to 47.13 | 0.0903 | 0.0896 | 0.0000 | 0.0000 | 0.0006 |
| 47.13 to 51.42 | 0.0875 | 0.0868 | 0.0000 | 0.0000 | 0.0007 |
| 124.26 to 128.54 | 0.0444 | 0.0444 | 0.0000 | 0.0000 | 0.0000 |

#### Heat capacity and entropy

With x = hν/kT, a mode adds k·x²eˣ/(eˣ − 1)² to the heat capacity, k[x/(eˣ − 1) − ln(1 − e⁻ˣ)] to the entropy, and hν/2 + kT ln(1 − e⁻ˣ) to the free energy. These are averaged over the mesh, and given per atom. The mean square frequency is 624.55 THz², which corresponds to a Debye temperature of (h/k)·√(5⟨ν²⟩/3) = 1548 K.

| T (K) | Free energy (meV) | Energy (meV) | Entropy (k) | Cv (k) | Cv (J/(g K)) |
| --- | --- | --- | --- | --- | --- |
| 0 | 100.74 | 100.74 | 0.0000 | 0.0000 | 0.0000 |
| 30 | 100.47 | 101.25 | 0.2986 | 0.4940 | 0.1256 |
| 40 | 100.15 | 101.74 | 0.4631 | 0.6504 | 0.1653 |
| 50 | 99.68 | 102.36 | 0.6218 | 0.7713 | 0.1961 |
| 75 | 97.94 | 104.27 | 0.9782 | 0.9858 | 0.2506 |
| 100 | 95.50 | 106.56 | 1.2836 | 1.1385 | 0.2894 |
| 125 | 92.44 | 109.15 | 1.5517 | 1.2662 | 0.3219 |
| 150 | 88.83 | 112.01 | 1.7929 | 1.3827 | 0.3515 |
| 200 | 80.17 | 118.44 | 2.2206 | 1.5967 | 0.4059 |
| 250 | 69.77 | 125.73 | 2.5977 | 1.7865 | 0.4542 |
| 300 | 57.83 | 133.79 | 2.9383 | 1.9505 | 0.4959 |
| 350 | 44.49 | 142.51 | 3.2498 | 2.0897 | 0.5313 |
| 400 | 29.86 | 151.77 | 3.5367 | 2.2067 | 0.5610 |
| 450 | 14.05 | 161.50 | 3.8024 | 2.3049 | 0.5860 |
| 500 | −2.88 | 171.61 | 4.0497 | 2.3873 | 0.6069 |
| 600 | −39.74 | 192.76 | 4.4969 | 2.5152 | 0.6395 |
| 700 | −80.23 | 214.86 | 4.8919 | 2.6075 | 0.6629 |
| 800 | −123.93 | 237.63 | 5.2447 | 2.6756 | 0.6802 |
| 900 | −170.52 | 260.92 | 5.5630 | 2.7271 | 0.6933 |
| 1000 | −219.73 | 284.60 | 5.8525 | 2.7670 | 0.7035 |

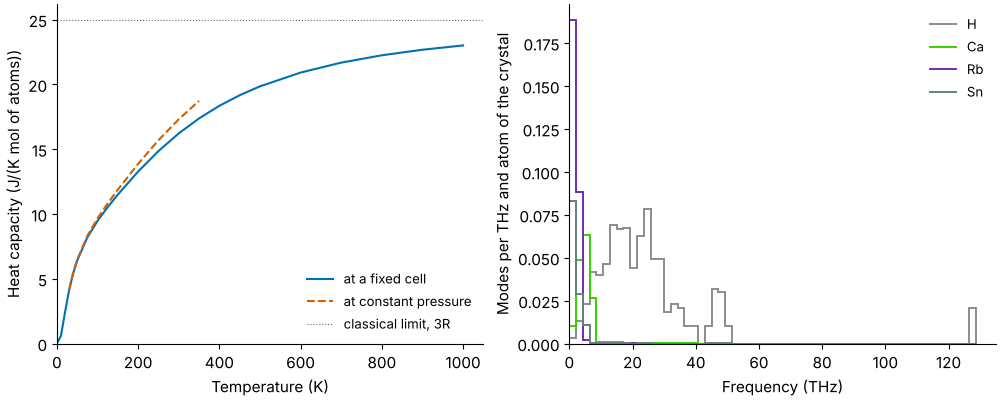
The lattice's heat capacity in S52 (left), and the density of the phonons from which it comes, divided among the elements by their shares of each mode's kinetic energy (right). The curve at constant pressure ends before the strain from warming passes 1.7% in the mean or 3% in one direction.

#### Stiffness

The cell was strained by ±0.6% in each of the six Voigt directions, with shears as engineering strains, and its atoms were relaxed each time. x, y and z are the Cartesian axes in which the conventional cell's unit vectors are a = (1.000, 0.000, −0.001), b = (0.318, 0.948, 0.000), c = (0.004, 0.214, 0.977). Stresses are in GPa, and positive in tension.

| Strain | xx | yy | zz | yz | xz | xy | Energy (meV/atom) | Largest shift (Å) |
| --- | --- | --- | --- | --- | --- | --- | --- | --- |
| +xx | 0.168 | 0.050 | 0.053 | −0.002 | 0.007 | −0.002 | 0.061 | 0.024 |
| −xx | −0.171 | −0.054 | −0.056 | 0.001 | −0.006 | 0.004 | 0.062 | 0.019 |
| +yy | 0.051 | 0.202 | 0.040 | 0.010 | −0.006 | −0.010 | 0.075 | 0.037 |
| −yy | −0.054 | −0.213 | −0.044 | −0.012 | 0.005 | 0.013 | 0.077 | 0.034 |
| +zz | 0.052 | 0.041 | 0.128 | 0.003 | −0.002 | 0.004 | 0.047 | 0.037 |
| −zz | −0.057 | −0.045 | −0.137 | −0.002 | 0.002 | −0.003 | 0.050 | 0.035 |
| +yz | −0.002 | 0.010 | 0.002 | 0.040 | 0.011 | 0.003 | 0.014 | 0.021 |
| −yz | 0.001 | −0.010 | −0.003 | −0.040 | −0.010 | −0.004 | 0.014 | 0.020 |
| +xz | 0.005 | −0.007 | −0.003 | 0.010 | 0.034 | −0.003 | 0.013 | 0.038 |
| −xz | −0.008 | 0.005 | 0.001 | −0.011 | −0.035 | 0.004 | 0.012 | 0.037 |
| +xy | −0.004 | −0.013 | 0.003 | 0.003 | −0.004 | 0.053 | 0.019 | 0.016 |
| −xy | 0.002 | 0.011 | −0.005 | −0.004 | 0.004 | −0.051 | 0.018 | 0.022 |

Each column of the stiffness is the difference between two such stresses over 0.012. So C₁₁ = (0.168 − (−0.171))/0.012 = 28.2 GPa. Making the matrix symmetric and giving it the relaxed structure's symmetry changes no entry by more than 0.1 GPa.

| C (GPa) | xx | yy | zz | yz | xz | xy |
| --- | --- | --- | --- | --- | --- | --- |
| xx | 28.2 | 8.7 | 9.1 | −0.2 | 1.1 | −0.5 |
| yy | 8.7 | 34.6 | 7.1 | 1.8 | −1.0 | −2.0 |
| zz | 9.1 | 7.1 | 22.1 | 0.4 | −0.3 | 0.6 |
| yz | −0.2 | 1.8 | 0.4 | 6.6 | 1.8 | 0.6 |
| xz | 1.1 | −1.0 | −0.3 | 1.8 | 5.7 | −0.6 |
| xy | −0.5 | −2.0 | 0.6 | 0.6 | −0.6 | 8.7 |

Its least eigenvalue is 3.9 GPa, so it resists every strain. Its inverse is the compliance S, and one over the sum of S's upper left nine entries is the static bulk modulus under even pressure, 14.5 GPa.

#### Grüneisen parameters

The force constants were calculated again in each of the twelve strained cells. A mode with eigenvector e and angular frequency ω then has γᵢ = −⟨e|∂D/∂εᵢ|e⟩/(2ω²) = −∂ln ω/∂εᵢ, where D is the dynamical matrix, and its volume parameter is the mean of γ along x, y and z. The optical modes at Γ are these. Modes within 0.005 THz share their mean. No separate long-range electric term is added to the phonons, so the splitting of longitudinal from transverse optical modes is missing at Γ and rough near it.

| Mode | THz | Mostly | γ xx | γ yy | γ zz | γ volume |
| --- | --- | --- | --- | --- | --- | --- |
| 4 | 0.53 | Rb 71% | 10.49 | 6.24 | −3.41 | 4.44 |
| 5 | 0.76 | Sn 51% | 2.59 | 1.13 | 3.04 | 2.25 |
| 6 | 0.81 | Rb 61% | 1.89 | 1.74 | 2.76 | 2.13 |
| 7 | 0.89 | Rb 48% | 3.08 | 1.68 | 0.75 | 1.84 |
| 8 | 0.96 | Rb 54% | 2.20 | 1.54 | 2.72 | 2.15 |
| 9 | 0.99 | Rb 55% | 3.54 | 2.14 | 5.06 | 3.58 |
| 10 | 1.05 | Rb 58% | 4.51 | 2.12 | 3.09 | 3.24 |
| 11 | 1.16 | Rb 49% | 3.61 | 0.08 | 2.07 | 1.92 |
| 12 | 1.28 | Rb 69% | 2.20 | 1.54 | 1.64 | 1.80 |
| 13 | 1.35 | Rb 80% | 3.34 | 1.12 | 3.48 | 2.64 |
| 14 | 1.40 | Rb 54% | 2.27 | 2.53 | 3.34 | 2.71 |
| 15 | 1.45 | Sn 50% | 2.79 | 1.58 | 2.93 | 2.43 |
| 16 | 1.51 | Rb 70% | 2.18 | 1.75 | 3.06 | 2.33 |
| 17 | 1.56 | Rb 59% | 1.81 | 2.23 | 2.62 | 2.22 |
| 18 | 1.61 | Rb 80% | 1.96 | 1.83 | 2.44 | 2.08 |
| 19 | 1.63 | Rb 75% | 2.03 | 1.73 | 2.89 | 2.22 |
| 20 | 1.70 | Rb 61% | 2.04 | 1.45 | 2.39 | 1.96 |
| 21 | 1.77 | Rb 83% | 2.06 | 2.11 | 1.84 | 2.01 |
| 22 | 1.82 | Rb 73% | 1.74 | 1.67 | 2.12 | 1.84 |
| 23 | 1.89 | Rb 69% | 1.61 | 2.68 | 1.79 | 2.02 |
| 24 | 1.97 | Rb 79% | 1.84 | 1.24 | 2.53 | 1.87 |
| 25 | 1.97 | Rb 67% | 1.84 | 1.24 | 2.53 | 1.87 |
| 26 | 2.03 | Rb 81% | 1.69 | 1.66 | 3.27 | 2.21 |
| 27 | 2.11 | Rb 84% | 2.23 | 1.07 | 1.49 | 1.60 |
| 28 | 2.16 | Rb 79% | 1.58 | 0.97 | 2.01 | 1.52 |
| 29 | 2.23 | Rb 84% | 1.37 | 1.11 | 2.10 | 1.53 |
| 30 | 2.28 | Rb 76% | 1.52 | 2.02 | 2.59 | 2.04 |
| 31 | 2.31 | Rb 76% | 1.96 | 1.04 | 2.90 | 1.96 |
| 32 | 2.35 | Rb 81% | 1.92 | 1.23 | 1.85 | 1.67 |
| 33 | 2.47 | Rb 82% | 1.52 | 1.02 | 2.00 | 1.51 |
| 34 | 2.52 | Rb 67% | 1.39 | 1.32 | 1.74 | 1.48 |
| 35 | 2.57 | Rb 69% | 1.37 | 1.09 | 1.68 | 1.38 |
| 36 | 2.60 | Rb 53% | 1.49 | 1.00 | 1.01 | 1.17 |
| 37 | 2.64 | Rb 80% | 1.08 | 1.70 | 1.16 | 1.31 |
| 38 | 2.71 | Rb 67% | 1.86 | 0.73 | 1.65 | 1.41 |
| 39 | 2.80 | Rb 76% | 2.31 | 0.89 | 1.70 | 1.63 |
| 40 | 3.45 | Ca 62% | 1.04 | 0.53 | 1.55 | 1.04 |
| 41 | 3.59 | H 64% | 4.78 | 1.08 | 3.10 | 2.98 |
| 42 | 3.65 | Ca 55% | 1.95 | 0.49 | 2.07 | 1.50 |
| 43 | 4.07 | Ca 89% | 0.65 | 0.49 | 0.70 | 0.61 |
| 44 | 4.19 | Sn 95% | 0.58 | 1.26 | 0.41 | 0.75 |
| 45 | 4.31 | Ca 93% | 0.03 | 0.60 | 0.69 | 0.44 |
| 46 | 4.52 | Ca 78% | 1.00 | 1.06 | 0.55 | 0.87 |
| 47 | 4.63 | Sn 55% | 0.96 | 1.87 | 0.21 | 1.01 |
| 48 | 4.73 | Ca 92% | 0.31 | −0.21 | 0.43 | 0.18 |
| 49 | 4.84 | H 43% | 1.96 | 1.99 | 0.36 | 1.44 |
| 50 | 4.92 | Ca 76% | 1.31 | 1.16 | 0.48 | 0.98 |
| 51 | 5.39 | Ca 95% | 0.70 | 0.78 | 0.25 | 0.58 |
| 52 | 6.06 | H 94% | 5.10 | −2.82 | 3.50 | 1.93 |
| 53 | 6.19 | Ca 90% | 1.12 | 0.47 | 0.46 | 0.68 |
| 54 | 6.34 | Ca 96% | 0.98 | 0.76 | 0.37 | 0.70 |
| 55 | 6.50 | H 91% | 4.01 | −1.93 | 3.09 | 1.73 |
| 56 | 6.54 | Ca 93% | 0.58 | 1.27 | 0.54 | 0.80 |
| 57 | 7.14 | Ca 92% | 0.64 | 1.42 | 0.27 | 0.77 |
| 58 | 7.47 | H 98% | 1.36 | 1.27 | 3.81 | 2.15 |
| 59 | 7.85 | Ca 91% | 1.13 | 0.59 | 0.39 | 0.71 |
| 60 | 7.87 | H 95% | 2.41 | 0.42 | 2.20 | 1.68 |
| 61 | 8.13 | H 99% | 1.68 | 0.58 | 4.91 | 2.39 |
| 62 | 8.98 | H 99% | 1.19 | 2.79 | 3.86 | 2.61 |
| 63 | 9.95 | H 90% | 1.81 | 1.82 | 0.85 | 1.49 |
| 64 | 10.22 | H 99% | 0.77 | 1.88 | 0.36 | 1.00 |
| 65 | 10.50 | H 99% | 1.66 | 0.08 | 2.65 | 1.46 |
| 66 | 11.46 | H 93% | 2.78 | 0.02 | 0.73 | 1.18 |
| 67 | 11.72 | H 99% | 3.55 | 0.04 | −0.05 | 1.18 |
| 68 | 12.31 | H 99% | 1.51 | 1.29 | 1.72 | 1.51 |
| 69 | 12.44 | H 99% | 1.46 | 0.80 | 2.02 | 1.43 |
| 70 | 12.55 | H 99% | 1.18 | 0.83 | −0.05 | 0.66 |
| 71 | 12.93 | H 99% | 1.26 | 1.28 | 0.68 | 1.07 |
| 72 | 13.25 | H 98% | 0.70 | 0.49 | 1.86 | 1.02 |
| 73 | 13.45 | H 97% | 1.86 | −0.14 | 0.57 | 0.76 |
| 74 | 13.82 | H 100% | 0.68 | 0.71 | 0.88 | 0.76 |
| 75 | 14.29 | H 100% | 0.76 | 1.68 | 0.55 | 1.00 |
| 76 | 14.44 | H 99% | 2.51 | 0.36 | 0.46 | 1.11 |
| 77 | 14.96 | H 99% | 3.43 | 0.78 | 0.06 | 1.42 |
| 78 | 15.49 | H 98% | 1.47 | 1.33 | 0.83 | 1.21 |
| 79 | 15.80 | H 100% | 2.34 | −0.79 | 0.03 | 0.53 |
| 80 | 15.99 | H 99% | 1.56 | 0.95 | 1.02 | 1.18 |
| 81 | 16.39 | H 98% | 0.60 | 0.50 | 0.79 | 0.63 |
| 82 | 16.75 | H 98% | 0.79 | 1.47 | 1.15 | 1.14 |
| 83 | 16.92 | H 99% | 1.06 | 1.24 | 0.40 | 0.90 |
| 84 | 17.09 | H 98% | 0.65 | 0.33 | 0.33 | 0.44 |
| 85 | 17.54 | H 97% | 0.94 | 0.98 | 1.04 | 0.99 |
| 86 | 17.73 | H 99% | 0.98 | 0.15 | 2.07 | 1.07 |
| 87 | 18.18 | H 99% | 0.18 | 1.11 | 0.59 | 0.63 |
| 88 | 18.26 | H 99% | 0.28 | 0.62 | 0.57 | 0.49 |
| 89 | 18.95 | H 99% | 0.63 | 0.61 | 0.47 | 0.57 |
| 90 | 19.13 | H 99% | 0.44 | 1.24 | 0.34 | 0.67 |
| 91 | 19.48 | H 98% | 0.59 | 0.83 | 0.95 | 0.79 |
| 92 | 19.56 | H 99% | 0.19 | 1.02 | 0.21 | 0.48 |
| 93 | 20.55 | H 98% | 0.42 | 0.74 | 1.33 | 0.83 |
| 94 | 21.26 | H 98% | 0.81 | 0.29 | 0.95 | 0.69 |
| 95 | 22.02 | H 99% | 0.51 | 0.42 | 1.56 | 0.83 |
| 96 | 22.34 | H 99% | 0.39 | 0.30 | 0.38 | 0.36 |
| 97 | 22.45 | H 99% | 0.46 | 0.61 | 0.29 | 0.45 |
| 98 | 22.83 | H 99% | 0.37 | 0.00 | 0.13 | 0.16 |
| 99 | 23.10 | H 99% | 0.35 | 0.96 | 0.41 | 0.57 |
| 100 | 23.19 | H 99% | 0.46 | 1.17 | 0.38 | 0.67 |
| 101 | 23.68 | H 100% | 0.54 | 0.54 | 0.51 | 0.53 |
| 102 | 23.80 | H 99% | 0.18 | 0.64 | 0.31 | 0.37 |
| 103 | 23.99 | H 99% | 0.51 | 0.24 | 0.20 | 0.31 |
| 104 | 24.11 | H 99% | 0.47 | 0.33 | 0.27 | 0.36 |
| 105 | 24.18 | H 100% | 0.51 | 0.82 | 0.23 | 0.52 |
| 106 | 24.72 | H 99% | 0.33 | 0.69 | 0.49 | 0.50 |
| 107 | 25.45 | H 99% | 0.44 | 0.74 | 0.29 | 0.49 |
| 108 | 25.63 | H 98% | 0.44 | 0.65 | 0.41 | 0.50 |
| 109 | 26.05 | H 99% | 0.31 | 0.95 | 0.28 | 0.51 |
| 110 | 26.21 | H 99% | 0.84 | 0.42 | 0.59 | 0.61 |
| 111 | 26.54 | H 98% | 0.48 | 0.70 | 0.41 | 0.53 |
| 112 | 27.26 | H 100% | 0.26 | 0.50 | 0.52 | 0.43 |
| 113 | 27.78 | H 99% | 0.49 | 0.74 | 0.47 | 0.56 |
| 114 | 28.05 | H 99% | 0.45 | 0.84 | 0.31 | 0.53 |
| 115 | 28.70 | H 99% | 0.49 | 1.02 | 0.38 | 0.63 |
| 116 | 29.05 | H 99% | 0.52 | 0.58 | 0.34 | 0.48 |
| 117 | 30.16 | H 99% | 0.46 | 0.55 | 0.43 | 0.48 |
| 118 | 31.03 | H 99% | 0.60 | 0.34 | 0.18 | 0.37 |
| 119 | 32.12 | H 99% | 0.84 | 1.33 | 0.05 | 0.74 |
| 120 | 32.84 | H 99% | 0.74 | 0.47 | 0.22 | 0.48 |
| 121 | 33.88 | H 99% | 0.28 | 0.73 | 0.27 | 0.43 |
| 122 | 34.36 | H 99% | 0.53 | 0.78 | 0.20 | 0.50 |
| 123 | 35.97 | H 99% | 0.29 | 0.60 | 0.20 | 0.36 |
| 124 | 37.68 | H 99% | 0.63 | 0.83 | 0.40 | 0.62 |
| 125 | 38.99 | H 99% | 0.63 | 0.65 | 0.42 | 0.57 |
| 126 | 44.62 | H 99% | 0.23 | −0.07 | −0.16 | 0.00 |
| 127 | 46.00 | H 99% | 0.11 | 0.04 | 0.30 | 0.15 |
| 128 | 46.57 | H 99% | 0.20 | 0.32 | 0.38 | 0.30 |
| 129 | 47.01 | H 99% | 0.24 | 0.20 | 0.35 | 0.26 |
| 130 | 47.14 | H 99% | 0.18 | 0.16 | 0.32 | 0.22 |
| 131 | 47.25 | H 99% | 0.13 | 0.20 | 0.43 | 0.25 |
| 132 | 47.45 | H 99% | 0.03 | 0.12 | 0.49 | 0.22 |
| 133 | 49.81 | H 99% | 0.10 | 0.46 | 0.43 | 0.33 |
| 134 | 127.95 | H 100% | −0.06 | 0.02 | −0.01 | −0.02 |
| 135 | 128.52 | H 100% | 0.01 | 0.03 | −0.14 | −0.03 |

Over the whole mesh, with the branches numbered by frequency at each wave vector:

| Branch | Range (THz) | Mean γ | Its standard deviation | Heat capacity at 300 K (k) | Mostly |
| --- | --- | --- | --- | --- | --- |
| 1 | 0.13 to 0.54 | 4.60 | 0.88 | 1.000 | Rb 68% |
| 2 | 0.18 to 0.74 | 3.45 | 0.93 | 0.999 | Rb 75% |
| 3 | 0.31 to 0.98 | 2.13 | 0.72 | 0.999 | Rb 55% |
| 4 | 0.53 to 1.03 | 2.12 | 0.65 | 0.998 | Rb 54% |
| 5 | 0.60 to 1.09 | 2.16 | 0.44 | 0.998 | Rb 49% |
| 6 | 0.73 to 1.16 | 1.93 | 0.47 | 0.998 | Rb 54% |
| 7 | 0.87 to 1.19 | 2.02 | 0.45 | 0.998 | Rb 54% |
| 8 | 0.94 to 1.25 | 2.02 | 0.47 | 0.997 | Rb 54% |
| 9 | 1.03 to 1.29 | 2.12 | 0.39 | 0.997 | Rb 55% |
| 10 | 1.06 to 1.34 | 2.10 | 0.34 | 0.997 | Rb 57% |
| 11 | 1.15 to 1.38 | 1.96 | 0.26 | 0.996 | Rb 56% |
| 12 | 1.21 to 1.42 | 2.06 | 0.26 | 0.996 | Rb 57% |
| 13 | 1.24 to 1.47 | 2.11 | 0.28 | 0.996 | Rb 66% |
| 14 | 1.37 to 1.51 | 2.17 | 0.29 | 0.996 | Rb 67% |
| 15 | 1.44 to 1.54 | 2.15 | 0.23 | 0.995 | Rb 66% |
| 16 | 1.50 to 1.61 | 2.01 | 0.27 | 0.995 | Rb 67% |
| 17 | 1.54 to 1.67 | 1.90 | 0.26 | 0.995 | Rb 69% |
| 18 | 1.58 to 1.73 | 1.91 | 0.19 | 0.994 | Rb 77% |
| 19 | 1.63 to 1.77 | 1.93 | 0.21 | 0.994 | Rb 76% |
| 20 | 1.69 to 1.80 | 1.89 | 0.18 | 0.993 | Rb 76% |
| 21 | 1.74 to 1.86 | 1.89 | 0.26 | 0.993 | Rb 75% |
| 22 | 1.80 to 1.91 | 1.80 | 0.18 | 0.993 | Rb 76% |
| 23 | 1.84 to 1.95 | 1.92 | 0.26 | 0.992 | Rb 74% |
| 24 | 1.90 to 1.99 | 1.80 | 0.17 | 0.992 | Rb 75% |
| 25 | 1.95 to 2.03 | 1.81 | 0.28 | 0.992 | Rb 73% |
| 26 | 2.00 to 2.10 | 1.78 | 0.29 | 0.991 | Rb 76% |
| 27 | 2.04 to 2.14 | 1.69 | 0.23 | 0.991 | Rb 77% |
| 28 | 2.07 to 2.19 | 1.75 | 0.25 | 0.990 | Rb 79% |
| 29 | 2.17 to 2.25 | 1.63 | 0.17 | 0.990 | Rb 80% |
| 30 | 2.20 to 2.31 | 1.70 | 0.25 | 0.989 | Rb 77% |
| 31 | 2.27 to 2.35 | 1.69 | 0.24 | 0.989 | Rb 76% |
| 32 | 2.33 to 2.40 | 1.64 | 0.18 | 0.988 | Rb 72% |
| 33 | 2.38 to 2.49 | 1.56 | 0.20 | 0.988 | Rb 72% |
| 34 | 2.42 to 2.52 | 1.50 | 0.19 | 0.987 | Rb 71% |
| 35 | 2.51 to 2.63 | 1.34 | 0.14 | 0.986 | Rb 73% |
| 36 | 2.56 to 2.70 | 1.04 | 0.23 | 0.985 | Rb 77% |
| 37 | 2.64 to 2.88 | 0.97 | 0.45 | 0.984 | Rb 60% |
| 38 | 2.71 to 2.95 | 1.17 | 0.37 | 0.983 | Rb 60% |
| 39 | 2.79 to 3.16 | 0.70 | 0.39 | 0.981 | Ca 58% |
| 40 | 3.20 to 3.45 | 1.02 | 0.23 | 0.976 | Ca 67% |
| 41 | 3.44 to 3.64 | 2.16 | 1.09 | 0.974 | Ca 47% |
| 42 | 3.59 to 3.90 | 2.30 | 1.26 | 0.971 | H 45% |
| 43 | 3.84 to 4.23 | 0.68 | 0.18 | 0.966 | Ca 81% |
| 44 | 4.13 to 4.27 | 0.64 | 0.13 | 0.963 | Sn 56% |
| 45 | 4.20 to 4.33 | 0.59 | 0.13 | 0.962 | Ca 56% |
| 46 | 4.40 to 4.53 | 0.57 | 0.17 | 0.958 | Ca 88% |
| 47 | 4.55 to 4.65 | 1.04 | 0.27 | 0.956 | Sn 48% |
| 48 | 4.63 to 4.82 | 1.10 | 0.53 | 0.954 | Ca 37% |
| 49 | 4.76 to 4.92 | 1.11 | 0.49 | 0.952 | Ca 43% |
| 50 | 4.80 to 5.22 | 0.64 | 0.13 | 0.948 | Ca 91% |
| 51 | 5.03 to 5.46 | 0.67 | 0.10 | 0.944 | Ca 94% |
| 52 | 5.37 to 6.08 | 0.67 | 0.22 | 0.935 | Ca 91% |
| 53 | 5.87 to 6.18 | 1.28 | 0.63 | 0.925 | H 56% |
| 54 | 6.07 to 6.38 | 1.00 | 0.47 | 0.921 | Ca 57% |
| 55 | 6.23 to 6.55 | 1.40 | 0.62 | 0.916 | Ca 52% |
| 56 | 6.49 to 6.76 | 1.68 | 0.75 | 0.913 | H 55% |
| 57 | 7.09 to 7.50 | 1.04 | 0.56 | 0.893 | Ca 73% |
| 58 | 7.47 to 7.62 | 1.72 | 0.49 | 0.888 | H 75% |
| 59 | 7.53 to 7.89 | 0.81 | 0.18 | 0.881 | Ca 86% |
| 60 | 7.83 to 7.91 | 1.63 | 0.23 | 0.878 | H 91% |
| 61 | 7.99 to 8.18 | 2.42 | 0.05 | 0.871 | H 98% |
| 62 | 8.98 to 9.07 | 2.55 | 0.05 | 0.843 | H 99% |
| 63 | 9.88 to 10.18 | 1.28 | 0.16 | 0.809 | H 96% |
| 64 | 10.18 to 10.65 | 1.25 | 0.14 | 0.800 | H 95% |
| 65 | 10.46 to 10.78 | 1.36 | 0.05 | 0.793 | H 98% |
| 66 | 11.46 to 12.25 | 1.17 | 0.07 | 0.746 | H 95% |
| 67 | 11.74 to 12.36 | 1.23 | 0.05 | 0.736 | H 99% |
| 68 | 12.32 to 12.64 | 1.39 | 0.13 | 0.726 | H 99% |
| 69 | 12.42 to 12.84 | 1.17 | 0.23 | 0.719 | H 99% |
| 70 | 12.56 to 12.95 | 0.95 | 0.14 | 0.712 | H 99% |
| 71 | 12.92 to 13.19 | 1.10 | 0.08 | 0.705 | H 99% |
| 72 | 13.10 to 13.56 | 1.01 | 0.09 | 0.697 | H 98% |
| 73 | 13.43 to 13.89 | 0.90 | 0.09 | 0.683 | H 98% |
| 74 | 13.82 to 14.14 | 0.91 | 0.10 | 0.670 | H 99% |
| 75 | 14.17 to 14.56 | 0.96 | 0.07 | 0.656 | H 99% |
| 76 | 14.29 to 14.98 | 1.02 | 0.11 | 0.646 | H 99% |
| 77 | 14.87 to 15.42 | 1.10 | 0.23 | 0.628 | H 98% |
| 78 | 15.49 to 15.84 | 1.08 | 0.23 | 0.606 | H 99% |
| 79 | 15.79 to 15.99 | 0.68 | 0.26 | 0.601 | H 100% |
| 80 | 15.90 to 16.50 | 1.23 | 0.11 | 0.587 | H 98% |
| 81 | 16.32 to 16.75 | 0.88 | 0.21 | 0.574 | H 98% |
| 82 | 16.53 to 16.94 | 0.85 | 0.21 | 0.567 | H 98% |
| 83 | 16.94 to 17.26 | 0.78 | 0.13 | 0.555 | H 98% |
| 84 | 17.09 to 17.45 | 0.57 | 0.19 | 0.550 | H 99% |
| 85 | 17.45 to 17.69 | 1.05 | 0.06 | 0.537 | H 99% |
| 86 | 17.73 to 18.29 | 0.91 | 0.14 | 0.522 | H 99% |
| 87 | 18.13 to 18.38 | 0.70 | 0.09 | 0.514 | H 99% |
| 88 | 18.23 to 18.93 | 0.69 | 0.06 | 0.501 | H 99% |
| 89 | 18.93 to 19.01 | 0.57 | 0.02 | 0.489 | H 99% |
| 90 | 19.12 to 19.54 | 0.62 | 0.17 | 0.476 | H 99% |
| 91 | 19.44 to 19.89 | 0.67 | 0.14 | 0.468 | H 99% |
| 92 | 19.56 to 20.18 | 0.73 | 0.11 | 0.455 | H 99% |
| 93 | 20.32 to 20.73 | 0.80 | 0.06 | 0.436 | H 98% |
| 94 | 21.23 to 21.73 | 0.80 | 0.17 | 0.409 | H 99% |
| 95 | 21.69 to 22.23 | 0.65 | 0.18 | 0.390 | H 99% |
| 96 | 22.17 to 22.49 | 0.43 | 0.20 | 0.378 | H 99% |
| 97 | 22.40 to 22.77 | 0.32 | 0.17 | 0.373 | H 99% |
| 98 | 22.82 to 23.07 | 0.27 | 0.10 | 0.362 | H 99% |
| 99 | 23.03 to 23.37 | 0.58 | 0.06 | 0.354 | H 99% |
| 100 | 23.23 to 23.66 | 0.57 | 0.07 | 0.346 | H 99% |
| 101 | 23.67 to 23.92 | 0.45 | 0.05 | 0.336 | H 99% |
| 102 | 23.81 to 24.11 | 0.45 | 0.04 | 0.332 | H 99% |
| 103 | 23.96 to 24.31 | 0.42 | 0.05 | 0.328 | H 99% |
| 104 | 24.10 to 24.42 | 0.48 | 0.05 | 0.324 | H 99% |
| 105 | 24.18 to 24.79 | 0.44 | 0.05 | 0.318 | H 99% |
| 106 | 24.59 to 24.93 | 0.51 | 0.05 | 0.309 | H 99% |
| 107 | 25.10 to 25.45 | 0.48 | 0.03 | 0.297 | H 99% |
| 108 | 25.50 to 26.07 | 0.45 | 0.07 | 0.284 | H 99% |
| 109 | 26.06 to 26.27 | 0.51 | 0.04 | 0.275 | H 99% |
| 110 | 26.22 to 26.81 | 0.52 | 0.04 | 0.264 | H 99% |
| 111 | 26.55 to 27.42 | 0.51 | 0.04 | 0.254 | H 99% |
| 112 | 27.27 to 27.65 | 0.45 | 0.01 | 0.244 | H 99% |
| 113 | 27.79 to 28.20 | 0.58 | 0.02 | 0.232 | H 99% |
| 114 | 28.05 to 28.52 | 0.52 | 0.03 | 0.227 | H 99% |
| 115 | 28.52 to 28.70 | 0.60 | 0.02 | 0.220 | H 99% |
| 116 | 28.74 to 29.38 | 0.50 | 0.02 | 0.213 | H 99% |
| 117 | 29.29 to 30.11 | 0.48 | 0.03 | 0.202 | H 99% |
| 118 | 31.05 to 31.84 | 0.44 | 0.07 | 0.168 | H 99% |
| 119 | 31.84 to 32.48 | 0.72 | 0.10 | 0.157 | H 99% |
| 120 | 32.45 to 32.97 | 0.42 | 0.07 | 0.148 | H 99% |
| 121 | 33.86 to 34.27 | 0.48 | 0.03 | 0.129 | H 99% |
| 122 | 34.32 to 35.33 | 0.45 | 0.03 | 0.120 | H 99% |
| 123 | 35.94 to 36.26 | 0.35 | 0.02 | 0.105 | H 99% |
| 124 | 37.69 to 38.19 | 0.63 | 0.01 | 0.086 | H 99% |
| 125 | 38.89 to 39.06 | 0.55 | 0.01 | 0.077 | H 99% |
| 126 | 44.27 to 44.62 | −0.01 | 0.01 | 0.041 | H 99% |
| 127 | 46.01 to 46.19 | 0.15 | 0.01 | 0.034 | H 99% |
| 128 | 46.58 to 46.91 | 0.26 | 0.03 | 0.032 | H 99% |
| 129 | 46.83 to 47.05 | 0.24 | 0.02 | 0.031 | H 99% |
| 130 | 47.09 to 47.40 | 0.25 | 0.03 | 0.030 | H 99% |
| 131 | 47.20 to 48.01 | 0.23 | 0.02 | 0.029 | H 99% |
| 132 | 47.33 to 48.27 | 0.25 | 0.02 | 0.028 | H 99% |
| 133 | 49.80 to 49.94 | 0.32 | 0.01 | 0.022 | H 99% |
| 134 | 127.95 to 127.97 | −0.02 | 0.00 | 0.000 | H 100% |
| 135 | 128.52 to 128.53 | −0.03 | 0.00 | 0.000 | H 100% |

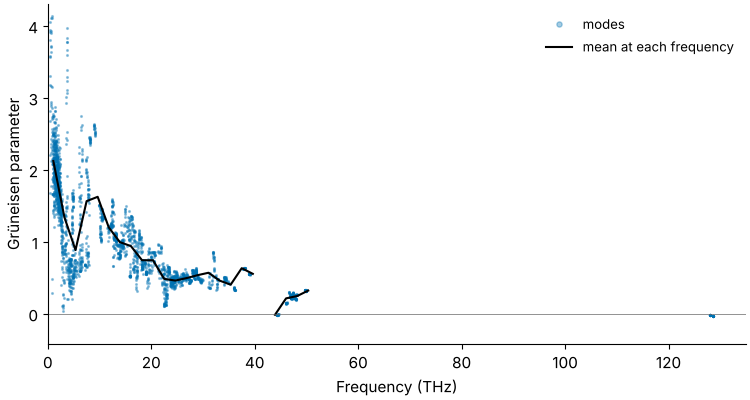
The volume Grüneisen parameters of 2,500 modes of S52 picked at random from the mesh, of which 18 lie outside the plot. A positive one softens as the crystal swells. Modes with a negative one hold 0.1% of the heat capacity at 300 K.

#### Expansion to first order

Warming at a fixed cell builds up a thermal pressure, positive in compression, whose slope with temperature is Σ c·γᵢ/V over the modes, where c is a mode's heat capacity. Letting the cell yield turns that into α = S·Σ c·γ/V. At 300 K, Cv = 1.9505 k per atom and V = 19.658 Å³ per atom, so Cv/V = 1.3699 MPa/K.

| Direction | γ, weighted by heat capacity | Thermal pressure's slope (MPa/K) | α (10⁻⁶/K) |
| --- | --- | --- | --- |
| xx | 1.630 | 2.234 | 58.18 |
| yy | 1.076 | 1.475 | 9.81 |
| zz | 1.506 | 2.063 | 64.40 |
| yz | 0.208 | 0.285 | 55.34 |
| xz | −0.162 | −0.221 | −62.32 |
| xy | 0.004 | 0.006 | −5.96 |

The first three add up to a volume coefficient of 132.4×10⁻⁶/K, and the shears are engineering strains. The tensor's principal values are −3.5, 37.3, 98.6×10⁻⁶/K. Zero-point motion alone swells the static cell by 3.16% in volume. The heat capacity at constant pressure adds T·V·α·C·α, which is 0.1310 k per atom at 300 K.

| T (K) | γ = αBV/Cv | α along a (10⁻⁶/K) | along b | along c | α volume | Volume over the static one (%) | Cp (J/(K mol of atoms)) |
| --- | --- | --- | --- | --- | --- | --- | --- |
| 30 | 1.993 | 24.52 | 2.33 | 26.12 | 47.85 | 3.221 | 4.125 |
| 40 | 1.907 | 28.79 | 3.41 | 34.01 | 60.26 | 3.275 | 5.443 |
| 50 | 1.843 | 31.97 | 4.04 | 39.58 | 69.08 | 3.340 | 6.469 |
| 75 | 1.745 | 37.60 | 4.73 | 48.78 | 83.59 | 3.533 | 8.315 |
| 100 | 1.689 | 41.61 | 5.31 | 54.86 | 93.43 | 3.754 | 9.661 |
| 125 | 1.645 | 44.89 | 6.14 | 59.28 | 101.20 | 3.998 | 10.810 |
| 150 | 1.603 | 47.71 | 7.13 | 62.64 | 107.73 | 4.259 | 11.875 |
| 200 | 1.524 | 52.29 | 9.26 | 67.47 | 118.23 | 4.825 | 13.870 |
| 250 | 1.454 | 55.70 | 11.24 | 70.80 | 126.23 | 5.437 | 15.689 |
| 300 | 1.397 | 58.25 | 12.92 | 73.22 | 132.39 | 6.085 | 17.307 |
| 350 | 1.351 | 60.18 | 14.29 | 75.03 | 137.19 | 6.759 | 18.728 |

Under 30 K the mesh is too coarse for the few modes that count. By 400 K the strain from warming has passed 1.7% in the mean or 3% in one direction, and a theory of first order gives no value.

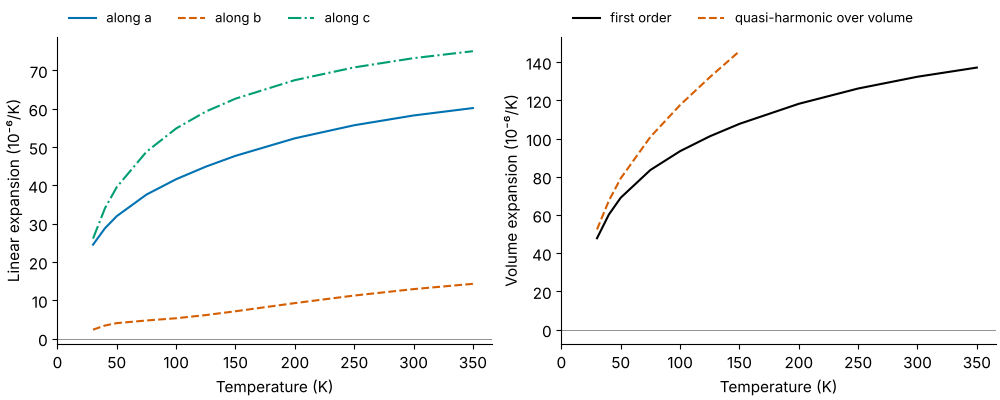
The coefficients of thermal expansion of S52, along the conventional cell's axes to first order (left) and of its volume (right). The first-order curves end before the strain from warming passes 1.7% in the mean or 3% in one direction. The quasi-harmonic curve ends where its least free energy leaves the volumes in the fit, or at 1,000 K.

#### The quasi-harmonic approximation over volume

At each of these volumes the cell's shape and the atoms were relaxed in the static potential, and the phonons were calculated again. Energies are in meV per atom, the static one being measured from the static minimum.

| Change (%) | Volume (Å³/atom) | Static energy | Static pressure (GPa) | Lowest mode (THz) | Mean (THz) | Phonons' free energy at 0 K | 300 K | 600 K | 900 K | In the fit |
| --- | --- | --- | --- | --- | --- | --- | --- | --- | --- | --- |
| −3.5 | 18.970 | 1.18 | 0.569 | 0.15 | 16.566 | 102.77 | 61.61 | −33.36 | −161.34 | yes |
| −2.0 | 19.265 | 0.37 | 0.310 | 0.14 | 16.425 | 101.89 | 60.00 | −36.07 | −165.23 | yes |
| −1.0 | 19.462 | 0.09 | 0.150 | 0.14 | 16.332 | 101.32 | 58.96 | −37.81 | −167.74 | yes |
| 0.0 | 19.658 | 0.00 | 0.000 | 0.14 | 16.239 | 100.74 | 57.83 | −39.74 | −170.52 | yes |
| 1.0 | 19.855 | 0.09 | −0.138 | 0.13 | 16.152 | 100.20 | 56.77 | −41.56 | −173.15 | yes |
| 2.0 | 20.052 | 0.33 | −0.263 | 0.13 | 16.071 | 99.69 | 55.85 | −43.13 | −175.40 | yes |
| 3.5 | 20.346 | 0.97 | −0.422 | 0.12 | 15.957 | 98.99 | 54.40 | −45.64 | −179.05 | yes |
| 5.0 | 20.641 | 1.87 | −0.553 | 0.09 | 15.851 | 98.33 | 52.83 | −48.44 | −183.14 | yes |
| 7.0 | 21.034 | 3.44 | −0.736 | 0.14 | 15.735 | 97.61 | 51.55 | −50.57 | −186.18 | no |
| 9.5 | 21.526 | 6.06 | −0.965 | 0.14 | 15.562 | 96.54 | 49.15 | −54.76 | −192.25 | no |

Modes that are imaginary or under 0.1 THz are left out of the sums, and take their entropy with them. So the fit uses the longest run of volumes round the static one in which a real lowest mode keeps a third of its frequency, the share that is left out changes by under 0.05%, the cell relaxed, and the results lie on smooth curves.

The static energy is fitted by a third-order Birch–Murnaghan curve, which gives the calculated pressures within 0.02 GPa, and the phonons' free energy by a parabola, which misses it at 300 K by at most 0.073 meV per atom. Their sum F is least at the equilibrium volume. There B = V·∂²F/∂V², α = (∂s/∂V)/B with s the entropy, and Cp = Cv + T·V·B·α².

| T (K) | Volume (Å³/atom) | B (GPa) | α volume (10⁻⁶/K) | The same to first order | Cp (J/(K mol of atoms)) |
| --- | --- | --- | --- | --- | --- |
| 0 | 20.2712 | 12.7 | 0.0 | 0.0 | 0.000 |
| 50 | 20.3117 | 12.5 | 79.2 | 69.1 | 6.684 |
| 75 | 20.3576 | 12.2 | 100.9 | 83.6 | 8.530 |
| 100 | 20.4136 | 11.9 | 117.6 | 93.4 | 9.898 |
| 125 | 20.4775 | 11.5 | 132.1 | 101.2 | 11.085 |
| 150 | 20.5486 | 11.1 | 145.8 | 107.7 | 12.200 |

By 200 K the least free energy has left the volumes in the fit, and no value is given.

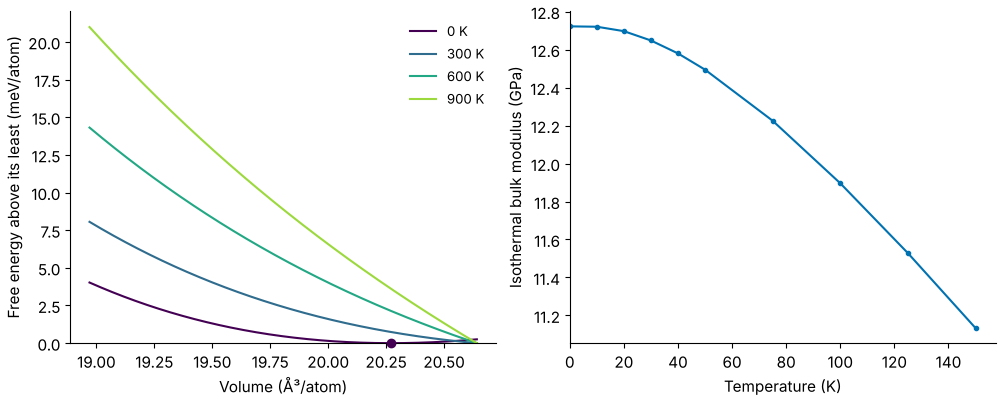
The fitted quasi-harmonic free energy of S52 against volume, each curve measured from its own lowest value, with a dot on each minimum that lies inside the range (left). The bulk modulus is the curvature at the minimum (right).

#### Error bars

The first-order calculation was repeated with a supercell of 225 atoms, a mesh of 8×6×2 and strains of ±1.0%. Its lowest mode is 0.23 THz. At 300 K the two runs give the following.

| Run | α along a (10⁻⁶/K) | along b | along c | α volume | γ = αBV/Cv | Static B (GPa) | Cp (J/(K mol of atoms)) | Entropy (J/(K mol of atoms)) |
| --- | --- | --- | --- | --- | --- | --- | --- | --- |
| Main | 58.25 | 12.92 | 73.22 | 132.39 | 1.40 | 14.45 | 17.31 | 24.43 |
| Repeated | 59.07 | 17.96 | 60.13 | 129.16 | 1.36 | 14.40 | 17.18 | 24.44 |

The route over volume ends at 150 K, so the two theories' difference there is carried to 300 K in proportion to the temperature.

| Value | Source | Arithmetic | Change |
| --- | --- | --- | --- |
| Volume expansion, first order (10⁻⁶/K) | supercell, mesh and strain | 129.16 − 132.39 | −3.23 |
| Volume expansion, first order (10⁻⁶/K) | the two theories | (145.76 − 107.73) × 300/150 | 76.06 |
| Grüneisen parameter, αBV/Cv | supercell, mesh and strain | 1.36 − 1.40 | −0.04 |
| Grüneisen parameter, αBV/Cv | the two theories | 76.06 × 0.0105, which is BV/Cv in 10⁶ K | 0.80 |
| Cp (J/(K mol of atoms)) | supercell, mesh and strain | 17.18 − 17.31 | −0.13 |
| Cp (J/(K mol of atoms)) | the expansion's bar | 2 × 76.13/139.32 × 1.09, which is Cp − Cv; 139.32 is the sum of the principal expansions without their signs | 1.19 |
| Vibrational entropy (J/(K mol of atoms)) | supercell, mesh and strain | 24.44 − 24.43 | 0.01 |
| Static bulk modulus (GPa) | supercell, mesh and strain | 14.40 − 14.45 | −0.05 |

A value's bar is the root of the sum of the squares of its changes, and at least one in the last place that is printed.

### The polymorph's values

| At 300 K | Value | Error bar | The bar covers |
| --- | --- | --- | --- |
| Volume expansion, first order (10⁻⁶/K) | 132.4 | ±76.1 | supercell, mesh and strain; the two theories |
| Grüneisen parameter, αBV/Cv | 1.40 | ±0.80 | supercell, mesh and strain; the two theories |
| Cp (J/(K mol of atoms)) | 17.31 | ±1.20 | supercell, mesh and strain; the expansion's bar |
| Vibrational entropy (J/(K mol of atoms)) | 24.43 | ±0.01 | supercell, mesh and strain |
| Static bulk modulus (GPa) | 14.5 | ±0.1 | supercell, mesh and strain |
| Cp (J/(g K)) | 0.529 | ±0.037 | supercell, mesh and strain; the expansion's bar |
| Debye temperature of the hot limit, from the mean square frequency (K) | 1548 | not calculated | nothing |

The linear expansion of S52 at 300 K, to first order and in 10⁻⁶/K, is:

| Run | Along a | Along b | Along c | Least principal value | Middle | Greatest |
| --- | --- | --- | --- | --- | --- | --- |
| Main | 58.3 | 12.9 | 73.2 | −3.5 | 37.3 | 98.6 |
| Repeated with other settings | 59.1 | 18.0 | 60.1 | 8.5 | 40.8 | 79.8 |

As a test, six supercells were drawn from the harmonic phonons' own distribution of displacements, with zero-point motion. This is the rms force that the harmonic constants miss in them, as a share of the whole, at the first of 100, 300 and 600 K where it passes 40%. A large share need not shift an element's mean frequency much.

| T (K) | All atoms of S52 | H | Ca | Rb | Sn |
| --- | --- | --- | --- | --- | --- |
| 100 | 75% | 80% | 37% | 49% | 38% |

No bar covers anharmonicity beyond the quasi-harmonic level or the functional's error. In S52 75% of the rms force at 100 K isn't harmonic, so its values at that temperature and above are rough. No separate long-range electric term is added to the phonons, so the splitting of longitudinal from transverse optical modes is missing at Γ and rough near it. Values above room temperature assume that the phase survives.

## Powder patterns and thermal motion of polymorph S52

DFT here is VASP in r²SCAN+rVV10.

The phonons here are calculated in the learned interatomic potential that was used for the structure search.

A powder pattern is how a laboratory would recognise the phase. The lines' places follow from the cell by Bragg's law, λ = 2d sin θ, and their strengths from the structure factor F = Σ f·exp(−2π² g·U·g)·exp(2πi g·r), summed over the atoms. Here g is the reciprocal vector of length 1/d, r an atom's place, U its tensor of mean square displacements, and f its scattering strength. For X-rays f starts at the atomic number and falls with sin θ/λ, and for neutrons it's a fixed length, which doesn't grow with the atomic number. Both come from standard tables for neutral, natural atoms. The wavelength is set to λ = 1.5406 Å (copper Kα₁) throughout.

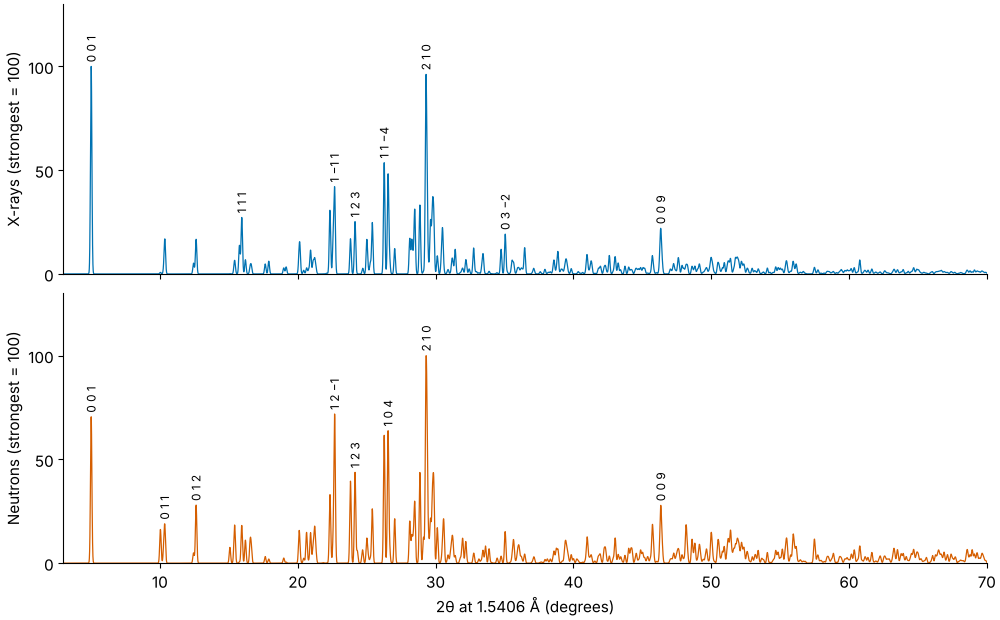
The calculated powder pattern of S52, for X-rays (top) and neutrons (bottom). Lines are given a full width of 0.12°, and some strong peaks are labelled, in the conventional cell of S52, by the reflection that adds the most at their top.

### Polymorph S52

DFT's static cell, in P1, has a = 5.942, b = 9.223 and c = 17.568 Å, with α = 78.1°, β = 89.7° and γ = 71.6°. The thermal strain comes from the learned potential's phonons in twelve strained cells. To first order it is the elastic compliance times Σ E·γ/V, where E is a mode's energy with its zero-point part, γ its Grüneisen tensor and V the volume. At 300 K that gives 2.52%, 1.04% and 2.99% along a, b and c. The cell then has a = 6.092, b = 9.319 and c = 18.094 Å, with α = 77.7°, β = 90.8° and γ = 71.3°, which is 6.2% larger in volume. The fractional coordinates are left as DFT's.

#### Thermal motion

An atom of mass m has U = Σ E·e·e*/(m·ω²), averaged over the mesh's wave vectors and summed over the branches, where E is a mode's energy with its zero-point part and e the atom's part of its eigenvector. These come from the learned potential's harmonic phonons, on a mesh of 12×8×4. A finite mesh misses a little of the longest waves' motion. At 300 K the distinct sites have the following, in Å², with B = 8π²U for the mean.

| Element and Wyckoff letter | x | y | z | Least U | Middle | Greatest | Mean U | B |
| --- | --- | --- | --- | --- | --- | --- | --- | --- |
| H a | 0.1176 | 0.1929 | 0.6462 | 0.0719 | 0.1135 | 0.2676 | 0.1510 | 11.92 |
| H a | 0.1028 | 0.2961 | 0.9274 | 0.0384 | 0.0545 | 0.0797 | 0.0575 | 4.54 |
| H a | 0.5771 | 0.9702 | 0.5279 | 0.0340 | 0.0437 | 0.0581 | 0.0453 | 3.57 |
| H a | 0.4076 | 0.8993 | 0.0618 | 0.0428 | 0.0539 | 0.1264 | 0.0744 | 5.87 |
| H a | 0.4122 | 0.8135 | 0.7251 | 0.0410 | 0.0966 | 0.1733 | 0.1036 | 8.18 |
| H a | 0.5494 | 0.0012 | 0.7761 | 0.0695 | 0.2147 | 0.3421 | 0.2088 | 16.48 |
| H a | 0.0904 | 0.4006 | 0.7467 | 0.0379 | 0.0859 | 0.1162 | 0.0800 | 6.32 |
| H a | 0.3777 | 0.2842 | 0.0428 | 0.0346 | 0.0572 | 0.0690 | 0.0536 | 4.23 |
| H a | 0.7570 | 0.5456 | 0.0308 | 0.0417 | 0.0484 | 0.0730 | 0.0544 | 4.29 |
| H a | 0.3356 | 0.1016 | 0.3295 | 0.0248 | 0.0431 | 0.0624 | 0.0434 | 3.43 |
| H a | 0.1249 | 0.3090 | 0.2031 | 0.0315 | 0.0368 | 0.0386 | 0.0357 | 2.81 |
| H a | 0.4518 | 0.8846 | 0.9185 | 0.0348 | 0.0625 | 0.1356 | 0.0777 | 6.13 |
| H a | 0.6510 | 0.2024 | 0.3830 | 0.0306 | 0.0395 | 0.0609 | 0.0437 | 3.45 |
| H a | 0.2102 | 0.1173 | 0.6655 | 0.0785 | 0.1112 | 0.2488 | 0.1462 | 11.54 |
| H a | 0.9801 | 0.3934 | 0.3365 | 0.0251 | 0.0331 | 0.0811 | 0.0464 | 3.66 |
| H a | 0.6363 | 0.3049 | 0.2126 | 0.0286 | 0.0377 | 0.0475 | 0.0379 | 3.00 |
| H a | 0.2145 | 0.6257 | 0.2304 | 0.0309 | 0.0441 | 0.0622 | 0.0457 | 3.61 |
| H a | 0.8721 | 0.3574 | 0.5250 | 0.0341 | 0.0487 | 0.0657 | 0.0495 | 3.91 |
| H a | 0.5158 | 0.0884 | 0.7723 | 0.0765 | 0.1424 | 0.1799 | 0.1330 | 10.50 |
| H a | 0.4089 | 0.5068 | 0.3765 | 0.0264 | 0.0344 | 0.0649 | 0.0419 | 3.31 |
| H a | 0.5998 | 0.7683 | 0.3134 | 0.0339 | 0.0371 | 0.0479 | 0.0396 | 3.13 |
| H a | 0.2691 | 0.5148 | 0.6245 | 0.0344 | 0.0870 | 0.1408 | 0.0874 | 6.90 |
| H a | 0.0275 | 0.9784 | 0.2308 | 0.0311 | 0.0407 | 0.0721 | 0.0479 | 3.78 |
| H a | 0.4579 | 0.7335 | 0.4505 | 0.0323 | 0.0356 | 0.0458 | 0.0379 | 2.99 |
| H a | 0.9467 | 0.6899 | 0.4315 | 0.0299 | 0.0375 | 0.0648 | 0.0441 | 3.48 |
| H a | 0.9853 | 0.9559 | 0.3834 | 0.0265 | 0.0311 | 0.0638 | 0.0405 | 3.19 |
| H a | 0.1784 | 0.7423 | 0.8442 | 0.0433 | 0.1146 | 0.1505 | 0.1028 | 8.12 |
| Ca a | 0.6317 | 0.9281 | 0.4073 | 0.0158 | 0.0194 | 0.0198 | 0.0183 | 1.45 |
| Ca a | 0.9501 | 0.1756 | 0.2980 | 0.0138 | 0.0149 | 0.0226 | 0.0171 | 1.35 |
| Ca a | 0.3446 | 0.3650 | 0.2930 | 0.0139 | 0.0152 | 0.0225 | 0.0172 | 1.36 |
| Ca a | 0.1999 | 0.7595 | 0.3344 | 0.0137 | 0.0199 | 0.0245 | 0.0194 | 1.53 |
| Ca a | 0.7498 | 0.5312 | 0.4118 | 0.0152 | 0.0211 | 0.0247 | 0.0203 | 1.60 |
| Rb a | 0.4002 | 0.3071 | 0.5255 | 0.0304 | 0.0360 | 0.0684 | 0.0449 | 3.55 |
| Rb a | 0.2365 | 0.6214 | 0.0411 | 0.0305 | 0.0407 | 0.1234 | 0.0649 | 5.12 |
| Rb a | 0.9183 | 0.2245 | 0.0750 | 0.0268 | 0.0312 | 0.0403 | 0.0328 | 2.59 |
| Rb a | 0.5053 | 0.0384 | 0.1832 | 0.0214 | 0.0249 | 0.0328 | 0.0264 | 2.08 |
| Rb a | 0.7422 | 0.6031 | 0.1805 | 0.0226 | 0.0271 | 0.0426 | 0.0307 | 2.43 |
| Rb a | 0.7356 | 0.5983 | 0.8670 | 0.0303 | 0.0379 | 0.0520 | 0.0401 | 3.16 |
| Rb a | 0.9902 | 0.1141 | 0.8285 | 0.0305 | 0.0507 | 0.0553 | 0.0455 | 3.59 |
| Rb a | 0.0688 | 0.9908 | 0.5333 | 0.0271 | 0.0433 | 0.1905 | 0.0870 | 6.87 |
| Rb a | 0.7434 | 0.6350 | 0.6118 | 0.0298 | 0.0372 | 0.0501 | 0.0390 | 3.08 |
| Sn a | 0.4123 | 0.2770 | 0.9404 | 0.0243 | 0.0288 | 0.0357 | 0.0296 | 2.34 |
| Sn a | 0.6149 | 0.9322 | 0.9891 | 0.0267 | 0.0350 | 0.0416 | 0.0344 | 2.72 |
| Sn a | 0.3644 | 0.4438 | 0.7290 | 0.0269 | 0.0347 | 0.0430 | 0.0349 | 2.75 |
| Sn a | 0.1384 | 0.7690 | 0.7396 | 0.0263 | 0.0426 | 0.0707 | 0.0466 | 3.68 |

| T (K) | Mean U of H | Mean U of Ca | Mean U of Rb | Mean U of Sn |
| --- | --- | --- | --- | --- |
| 0 | 0.0319 | 0.0032 | 0.0039 | 0.0029 |
| 100 | 0.0402 | 0.0070 | 0.0156 | 0.0124 |
| 200 | 0.0547 | 0.0126 | 0.0306 | 0.0243 |
| 300 | 0.0715 | 0.0185 | 0.0457 | 0.0364 |
| 400 | 0.0895 | 0.0244 | 0.0608 | 0.0484 |
| 600 | 0.1273 | 0.0364 | 0.0911 | 0.0726 |
| 900 | 0.1859 | 0.0545 | 0.1367 | 0.1088 |

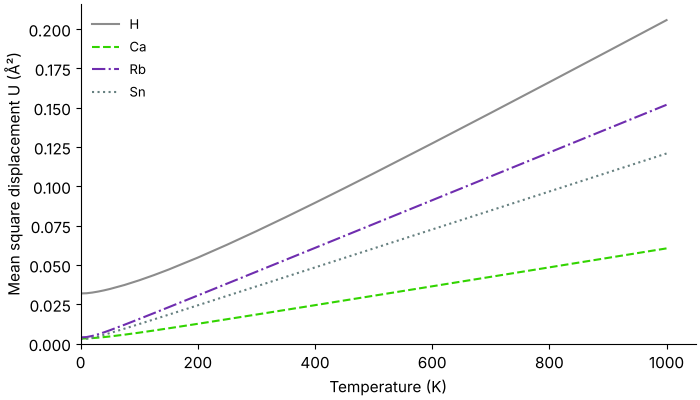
The harmonic mean square displacement along one direction in S52, averaged over directions and over each element's atoms. What remains at 0 K is zero-point motion.

#### The strongest X-ray line, worked through

For 0 0 1, d = 17.6109 Å, so 2θ = 5.01° and sin θ/λ = 0.0284 per Å. Each element's sum is over its atoms in the calculated cell of 45, and holds their phases and thermal factors.

| Element | f (electrons) | Sum, real part | Imaginary part |
| --- | --- | --- | --- |
| H | 0.99 | −3.135 | 1.783 |
| Ca | 19.68 | −2.751 | 3.852 |
| Rb | 36.63 | 1.099 | −0.106 |
| Sn | 49.64 | 1.728 | −2.417 |

Adding f times each sum gives |F| = 82.9 electrons. The line's strength is |F|² times the number of equivalent reflections, 2, times the Lorentz and polarisation factor (1 + cos²2θ)/(sin²θ·cos θ) = 1042.4. Neutrons have the same form without the factor 1 + cos²2θ.

#### Lines

From 2θ = 3.1° to 70°, 486 distinct reflections reach 1% of the strongest for X-rays or for neutrons. These are the 150 strongest. Reflections that overlap are listed apart.

| h k l | d (Å) | 2θ (°) | Equivalents | X-ray F (electrons) | X-ray strength (strongest = 100) | Neutron F (fm) | Neutron strength (strongest = 100) |
| --- | --- | --- | --- | --- | --- | --- | --- |
| 0 0 1 | 17.6109 | 5.01 | 2 | 82.9 | 100.0 | 17.9 | 100.0 |
| 0 0 2 | 8.8054 | 10.04 | 2 | 14.3 | 0.7 | 17.1 | 23.0 |
| 0 1 0 | 8.5952 | 10.28 | 2 | 24.5 | 2.1 | 11.7 | 10.2 |
| 0 1 1 | 8.5328 | 10.36 | 2 | 69.2 | 16.2 | 17.6 | 22.8 |
| 0 1 −1 | 7.1092 | 12.44 | 2 | 47.1 | 5.2 | 11.7 | 7.0 |
| 0 1 2 | 7.0045 | 12.63 | 2 | 85.8 | 16.7 | 28.2 | 39.7 |
| 0 0 3 | 5.8703 | 15.08 | 2 | 8.9 | 0.1 | 17.5 | 10.8 |
| 1 0 0 | 5.7487 | 15.40 | 2 | 48.3 | 3.5 | 21.1 | 14.9 |
| 1 1 0 | 5.7337 | 15.44 | 2 | 48.9 | 3.6 | 20.0 | 13.3 |
| 1 0 −1 | 5.6147 | 15.77 | 2 | 97.4 | 13.7 | 4.7 | 0.7 |
| 1 1 1 | 5.5573 | 15.93 | 2 | 122.0 | 21.0 | 26.9 | 22.8 |
| 0 1 −2 | 5.5483 | 15.96 | 2 | 69.6 | 6.8 | 10.3 | 3.3 |
| 0 1 3 | 5.4654 | 16.20 | 2 | 70.9 | 6.8 | 22.7 | 15.7 |
| 1 1 −1 | 5.3524 | 16.55 | 2 | 49.1 | 3.2 | 21.9 | 14.0 |
| 1 0 1 | 5.3265 | 16.63 | 2 | 53.3 | 3.7 | 18.4 | 9.8 |
| 1 0 −2 | 5.0232 | 17.64 | 2 | 64.8 | 4.8 | 13.3 | 4.5 |
| 1 1 2 | 4.9514 | 17.90 | 2 | 74.4 | 6.2 | 10.6 | 2.8 |
| 0 2 1 | 4.4144 | 20.10 | 2 | 90.8 | 7.2 | 30.7 | 18.8 |
| 0 0 4 | 4.4027 | 20.15 | 2 | 78.2 | 5.3 | 12.3 | 3.0 |
| 0 1 −3 | 4.4009 | 20.16 | 2 | 80.3 | 5.6 | 12.7 | 3.2 |
| 1 0 −3 | 4.3037 | 20.62 | 2 | 20.2 | 0.3 | 20.4 | 7.9 |
| 0 2 0 | 4.2976 | 20.65 | 2 | 56.4 | 2.6 | 27.2 | 14.0 |
| −1 1 1 | 4.2406 | 20.93 | 2 | 111.6 | 10.0 | 30.5 | 17.1 |
| 1 2 1 | 4.2039 | 21.12 | 2 | 85.9 | 5.8 | 25.0 | 11.4 |
| 1 −1 0 | 4.1822 | 21.23 | 2 | 93.1 | 6.8 | 35.5 | 22.7 |
| 1 2 0 | 4.1649 | 21.32 | 2 | 59.1 | 2.7 | 20.4 | 7.4 |
| 1 1 −3 | 3.9769 | 22.34 | 2 | 206.7 | 30.1 | 51.0 | 42.2 |
| 0 2 −1 | 3.9709 | 22.37 | 2 | 33.9 | 0.8 | 18.7 | 5.6 |
| 1 0 3 | 3.9355 | 22.57 | 2 | 151.0 | 15.7 | 30.0 | 14.3 |
| 0 2 3 | 3.9221 | 22.65 | 2 | 92.2 | 5.8 | 26.7 | 11.3 |
| 1 2 −1 | 3.9174 | 22.68 | 2 | 150.1 | 15.3 | 55.1 | 47.8 |
| 1 −1 1 | 3.9168 | 22.68 | 2 | 169.4 | 19.5 | 52.0 | 42.7 |
| −1 1 3 | 3.7313 | 23.83 | 2 | 166.1 | 17.0 | 62.5 | 56.0 |
| 1 2 3 | 3.6810 | 24.16 | 2 | 205.5 | 25.2 | 66.7 | 62.0 |
| 1 0 −4 | 3.6564 | 24.32 | 2 | 9.8 | 0.1 | 24.6 | 8.3 |
| 0 1 −4 | 3.5984 | 24.72 | 2 | 67.8 | 2.6 | 21.4 | 6.1 |
| 0 1 5 | 3.5575 | 25.01 | 2 | 153.3 | 13.0 | 34.1 | 15.1 |
| 0 0 5 | 3.5222 | 25.27 | 2 | 97.3 | 5.1 | 15.7 | 3.2 |
| 0 2 4 | 3.5023 | 25.41 | 2 | 214.5 | 24.7 | 54.1 | 37.1 |
| 1 1 −4 | 3.3891 | 26.27 | 2 | 327.3 | 53.6 | 85.7 | 87.3 |
| 1 0 4 | 3.3539 | 26.56 | 2 | 311.7 | 47.5 | 87.6 | 89.4 |
| −1 1 4 | 3.3406 | 26.66 | 2 | 120.6 | 7.1 | 29.6 | 10.1 |
| 1 2 4 | 3.2954 | 27.04 | 2 | 161.1 | 12.2 | 51.9 | 30.3 |
| 1 2 −3 | 3.1696 | 28.13 | 2 | 197.8 | 16.9 | 52.3 | 28.5 |
| 1 −1 3 | 3.1535 | 28.28 | 2 | 192.0 | 15.8 | 41.0 | 17.4 |
| 0 2 −3 | 3.1417 | 28.39 | 2 | 128.4 | 7.0 | 38.0 | 14.8 |
| 1 0 −5 | 3.1303 | 28.49 | 2 | 268.6 | 30.4 | 63.0 | 40.4 |
| 0 2 5 | 3.0935 | 28.84 | 2 | 100.9 | 4.2 | 23.7 | 5.6 |
| 1 1 5 | 3.0903 | 28.87 | 2 | 269.0 | 29.6 | 75.9 | 57.2 |
| −1 2 1 | 3.0633 | 29.13 | 2 | 53.0 | 1.1 | 42.2 | 17.4 |
| 2 1 0 | 3.0455 | 29.30 | 2 | 466.7 | 86.4 | 100.4 | 97.4 |
| 1 3 1 | 3.0449 | 29.31 | 2 | 38.2 | 0.6 | 45.3 | 19.8 |
| −1 2 2 | 3.0369 | 29.39 | 2 | 281.3 | 31.2 | 86.6 | 72.1 |
| 0 1 −5 | 3.0251 | 29.50 | 2 | 85.6 | 2.9 | 38.1 | 13.9 |
| 1 3 2 | 3.0121 | 29.63 | 2 | 251.3 | 24.5 | 55.1 | 28.7 |
| 1 −2 0 | 2.9994 | 29.76 | 2 | 243.2 | 22.7 | 57.3 | 30.8 |
| 0 1 6 | 2.9953 | 29.80 | 2 | 140.9 | 7.6 | 40.5 | 15.4 |
| 1 3 0 | 2.9887 | 29.87 | 2 | 249.6 | 23.7 | 71.9 | 48.1 |
| −1 1 5 | 2.9638 | 30.13 | 2 | 152.9 | 8.7 | 51.4 | 24.2 |
| 0 3 2 | 2.9290 | 30.50 | 2 | 186.8 | 12.7 | 12.5 | 1.4 |
| 1 2 5 | 2.9259 | 30.53 | 2 | 154.0 | 8.6 | 31.0 | 8.6 |
| 1 1 −5 | 2.9192 | 30.60 | 2 | 56.1 | 1.1 | 52.8 | 24.8 |
| 2 0 0 | 2.8744 | 31.09 | 2 | 25.3 | 0.2 | 25.1 | 5.4 |
| 2 2 0 | 2.8668 | 31.17 | 2 | 19.6 | 0.1 | 30.4 | 7.9 |
| 0 3 0 | 2.8651 | 31.19 | 2 | 122.6 | 5.2 | 21.5 | 4.0 |
| 2 2 1 | 2.8586 | 31.26 | 2 | 84.6 | 2.5 | 30.0 | 7.7 |
| 0 3 3 | 2.8443 | 31.43 | 2 | 186.2 | 11.8 | 24.6 | 5.1 |
| 2 2 −1 | 2.8014 | 31.92 | 2 | 63.3 | 1.3 | 28.8 | 6.8 |
| 1 −1 4 | 2.7960 | 31.98 | 2 | 75.7 | 1.9 | 36.4 | 10.9 |
| 2 2 2 | 2.7787 | 32.19 | 2 | 129.0 | 5.4 | 40.8 | 13.5 |
| 0 2 6 | 2.7327 | 32.75 | 2 | 131.8 | 5.4 | 18.4 | 2.7 |
| 0 3 −1 | 2.7305 | 32.77 | 2 | 134.6 | 5.7 | 10.3 | 0.8 |
| 2 0 −3 | 2.6776 | 33.44 | 2 | 46.7 | 0.7 | 29.2 | 6.4 |
| 2 0 2 | 2.6633 | 33.62 | 2 | 21.0 | 0.1 | 39.6 | 11.7 |
| 2 2 3 | 2.6434 | 33.88 | 2 | 66.2 | 1.3 | 36.6 | 9.8 |
| 0 1 7 | 2.5790 | 34.76 | 2 | 208.1 | 11.9 | 26.1 | 4.8 |
| −1 2 5 | 2.5591 | 35.04 | 2 | 56.7 | 0.9 | 28.9 | 5.8 |
| 0 3 −2 | 2.5576 | 35.06 | 2 | 261.2 | 18.4 | 48.4 | 16.2 |
| 0 0 7 | 2.5158 | 35.66 | 2 | 73.8 | 1.4 | 41.3 | 11.4 |
| 2 0 3 | 2.4951 | 35.96 | 2 | 74.4 | 1.4 | 31.9 | 6.7 |
| 2 −1 0 | 2.4897 | 36.05 | 2 | 47.7 | 0.6 | 32.2 | 6.8 |
| 0 2 −5 | 2.4618 | 36.47 | 2 | 224.1 | 12.4 | 30.5 | 6.0 |
| 2 0 −5 | 2.3311 | 38.59 | 2 | 157.7 | 5.4 | 15.4 | 1.4 |
| 1 3 6 | 2.3304 | 38.60 | 2 | 33.3 | 0.2 | 30.7 | 5.5 |
| 1 4 2 | 2.3216 | 38.76 | 2 | 43.9 | 0.4 | 35.2 | 7.1 |
| −2 1 4 | 2.3143 | 38.88 | 2 | 188.4 | 7.6 | 34.5 | 6.8 |
| 1 4 3 | 2.2862 | 39.38 | 2 | 89.4 | 1.7 | 37.6 | 7.9 |
| 2 3 4 | 2.2823 | 39.45 | 2 | 145.2 | 4.4 | 42.5 | 10.0 |
| 0 1 −7 | 2.2780 | 39.53 | 2 | 125.1 | 3.2 | 31.4 | 5.5 |
| 0 1 8 | 2.2606 | 39.85 | 2 | 112.4 | 2.6 | 32.6 | 5.8 |
| 0 2 −6 | 2.2004 | 40.98 | 2 | 90.5 | 1.6 | 30.9 | 5.0 |
| 1 4 −1 | 2.1985 | 41.02 | 2 | 160.3 | 4.9 | 46.1 | 11.0 |
| 0 4 4 | 2.1332 | 42.34 | 2 | 132.2 | 3.1 | 40.7 | 8.1 |
| 1 −3 2 | 2.0999 | 43.04 | 2 | 109.3 | 2.0 | 33.2 | 5.3 |
| 1 4 −2 | 2.0993 | 43.05 | 2 | 124.3 | 2.6 | 34.0 | 5.5 |
| 2 4 3 | 2.0678 | 43.74 | 2 | 150.5 | 3.7 | 33.9 | 5.3 |
| 0 4 5 | 2.0556 | 44.02 | 2 | 134.4 | 2.9 | 42.2 | 8.2 |
| −2 1 6 | 2.0494 | 44.16 | 2 | 105.5 | 1.8 | 42.7 | 8.3 |
| 2 −1 4 | 2.0450 | 44.26 | 2 | 100.5 | 1.6 | 43.3 | 8.5 |
| 2 4 −1 | 2.0311 | 44.57 | 2 | 109.5 | 1.9 | 34.7 | 5.4 |
| 2 0 −7 | 1.9828 | 45.72 | 2 | 154.9 | 3.6 | 43.0 | 7.9 |
| 0 2 −7 | 1.9823 | 45.73 | 2 | 168.7 | 4.2 | 56.1 | 13.5 |
| −1 2 8 | 1.9803 | 45.78 | 2 | 83.5 | 1.0 | 39.4 | 6.7 |
| 2 4 −2 | 1.9587 | 46.32 | 2 | 194.0 | 5.5 | 43.4 | 7.9 |
| 2 −2 2 | 1.9584 | 46.32 | 2 | 223.1 | 7.2 | 45.5 | 8.7 |
| 0 2 9 | 1.9580 | 46.33 | 2 | 78.6 | 0.9 | 39.4 | 6.5 |
| 0 0 9 | 1.9568 | 46.36 | 2 | 236.8 | 8.1 | 57.0 | 13.6 |
| 2 2 7 | 1.9537 | 46.44 | 2 | 179.8 | 4.7 | 46.4 | 9.0 |
| 2 3 −5 | 1.9211 | 47.28 | 2 | 175.9 | 4.3 | 38.9 | 6.2 |
| 3 2 −3 | 1.8982 | 47.88 | 2 | 173.1 | 4.0 | 37.7 | 5.6 |
| 3 3 −1 | 1.8872 | 48.18 | 2 | 91.1 | 1.1 | 42.0 | 6.9 |
| 3 0 1 | 1.8870 | 48.19 | 2 | 123.1 | 2.0 | 61.1 | 14.7 |
| 3 0 −3 | 1.8716 | 48.61 | 2 | 93.7 | 1.1 | 47.7 | 8.8 |
| 1 5 2 | 1.8636 | 48.83 | 2 | 123.6 | 2.0 | 42.3 | 6.9 |
| 3 3 3 | 1.8524 | 49.14 | 2 | 170.3 | 3.7 | 48.2 | 8.8 |
| 2 2 −7 | 1.8338 | 49.67 | 2 | 140.3 | 2.4 | 46.1 | 7.9 |
| 3 2 −4 | 1.8231 | 49.99 | 2 | 222.0 | 6.0 | 57.3 | 12.1 |
| 0 3 9 | 1.8218 | 50.03 | 2 | 57.6 | 0.4 | 46.0 | 7.8 |
| 3 1 4 | 1.8067 | 50.47 | 2 | 192.4 | 4.4 | 57.3 | 11.9 |
| 1 3 9 | 1.8040 | 50.56 | 2 | 147.9 | 2.6 | 49.2 | 8.8 |
| −1 4 5 | 1.7914 | 50.94 | 2 | 94.6 | 1.0 | 36.9 | 4.9 |
| −1 3 8 | 1.7907 | 50.96 | 2 | 169.6 | 3.4 | 40.3 | 5.8 |
| 3 1 −5 | 1.7816 | 51.23 | 2 | 171.9 | 3.4 | 46.3 | 7.6 |
| 2 −1 6 | 1.7769 | 51.38 | 2 | 75.7 | 0.7 | 36.9 | 4.8 |
| 1 4 8 | 1.7762 | 51.40 | 2 | 188.9 | 4.1 | 48.7 | 8.4 |
| 3 0 3 | 1.7755 | 51.42 | 2 | 125.3 | 1.8 | 40.6 | 5.8 |
| −2 2 7 | 1.7687 | 51.64 | 2 | 105.2 | 1.3 | 44.1 | 6.8 |
| 0 5 2 | 1.7649 | 51.76 | 2 | 173.6 | 3.4 | 37.7 | 5.0 |
| 1 3 −7 | 1.7646 | 51.77 | 2 | 172.6 | 3.4 | 38.6 | 5.2 |
| −3 1 2 | 1.7615 | 51.86 | 2 | 209.4 | 4.9 | 47.1 | 7.7 |
| 3 2 5 | 1.7595 | 51.93 | 2 | 175.3 | 3.4 | 46.7 | 7.6 |
| 1 −2 7 | 1.7572 | 52.00 | 2 | 191.5 | 4.1 | 42.8 | 6.3 |
| 3 4 0 | 1.7450 | 52.39 | 2 | 167.8 | 3.1 | 42.5 | 6.2 |
| 2 5 4 | 1.7386 | 52.60 | 2 | 134.6 | 2.0 | 41.5 | 5.8 |
| 1 1 10 | 1.7144 | 53.40 | 2 | 125.4 | 1.6 | 42.3 | 5.9 |
| 0 4 −5 | 1.6720 | 54.86 | 2 | 116.7 | 1.3 | 42.3 | 5.7 |
| 1 3 10 | 1.6638 | 55.16 | 2 | 111.6 | 1.2 | 40.7 | 5.2 |
| 2 1 −9 | 1.6563 | 55.43 | 2 | 197.7 | 3.8 | 52.6 | 8.6 |
| 2 −1 7 | 1.6548 | 55.48 | 2 | 131.4 | 1.7 | 39.7 | 4.9 |
| 1 1 −10 | 1.6541 | 55.51 | 2 | 150.4 | 2.2 | 48.5 | 7.3 |
| 1 5 −3 | 1.6420 | 55.95 | 2 | 138.5 | 1.8 | 49.5 | 7.5 |
| 1 −4 3 | 1.6419 | 55.96 | 2 | 159.9 | 2.4 | 51.0 | 8.0 |
| 2 5 6 | 1.6393 | 56.05 | 2 | 121.2 | 1.4 | 51.3 | 8.1 |
| 2 1 9 | 1.6363 | 56.17 | 2 | 192.0 | 3.4 | 49.9 | 7.6 |
| 2 5 −3 | 1.6023 | 57.47 | 2 | 140.3 | 1.7 | 54.9 | 8.9 |
| 2 −3 3 | 1.6014 | 57.50 | 2 | 108.2 | 1.0 | 44.3 | 5.8 |
| −2 4 2 | 1.5316 | 60.39 | 2 | 166.9 | 2.2 | 49.9 | 6.8 |
| 4 2 0 | 1.5227 | 60.78 | 2 | 253.4 | 5.0 | 50.0 | 6.8 |
| 0 6 1 | 1.4550 | 63.93 | 2 | 167.0 | 2.0 | 46.6 | 5.5 |
| 3 6 5 | 1.3670 | 68.59 | 2 | 116.9 | 0.8 | 48.2 | 5.3 |

### Limits

As a test, six supercells were drawn from the harmonic phonons' own distribution of displacements, with zero-point motion. This is the rms force that the harmonic constants miss in them, as a share of the whole, at the first of 100, 300 and 600 K where it passes 40%. A large share need not shift an element's mean frequency much.

| T (K) | All atoms of S52 | H | Ca | Rb | Sn |
| --- | --- | --- | --- | --- | --- |
| 100 | 75% | 80% | 37% | 49% | 38% |

Texture, absorption, anomalous scattering and diffuse scattering are left out. In S52 75% of the rms force at 100 K isn't harmonic, so its values at that temperature and above are rough. No separate long-range electric term is added to the phonons, so the splitting of longitudinal from transverse optical modes is missing at Γ and rough near it. Ordinary hydrogen gives neutrons a large incoherent background, and the deuteride's strengths would differ.
